# Simulated properties of LiAgH2O2, polymorph S189

The nominal charges in LiAgH2O2 are Li +1, Ag +1, H +1 and O -2. A structure search gave the polymorphs and their orderings their names. “The learned potential” is the interatomic potential of that search. These logs supplement a report on the compound, whose other calculations supply the inputs that aren't derived here.

S189, an ordered state, as relaxed in r²SCAN+rVV10 with no U, in fractional coordinates:
P1; a 6.092, b 6.206, c 13.842, α 78.3, β 85.1, γ 61.6
Li 0.837 0.664 0.433
Li 0.342 0.398 0.049
Li 0.712 0.216 0.938
Li 0.199 0.011 0.549
Li 0.817 0.165 0.438
Li 0.314 0.917 0.052
Li 0.675 0.753 0.935
Li 0.188 0.510 0.556
Ag 0.165 0.628 0.249
Ag 0.672 0.614 0.235
Ag 0.353 0.540 0.756
Ag 0.850 0.532 0.737
Ag 0.158 0.126 0.252
Ag 0.657 0.109 0.240
Ag 0.361 0.049 0.747
Ag 0.870 0.024 0.737
H 0.208 0.841 0.413
H 0.482 0.010 0.403
H 0.860 0.167 0.086
H 0.644 0.524 0.076
H 0.335 0.252 0.906
H 0.008 0.369 0.910
H 0.516 0.630 0.589
H 0.727 0.810 0.574
H 0.303 0.364 0.414
H 0.504 0.553 0.401
H 0.981 0.778 0.078
H 0.999 0.388 0.086
H 0.181 0.952 0.903
H 0.037 0.740 0.903
H 0.538 0.160 0.585
H 0.803 0.327 0.578
O 0.170 0.014 0.407
O 0.637 0.022 0.393
O 0.156 0.710 0.094
O 0.687 0.201 0.085
O 0.356 0.399 0.907
O 0.893 0.905 0.891
O 0.345 0.665 0.604
O 0.835 0.632 0.581
O 0.188 0.542 0.406
O 0.677 0.512 0.387
O 0.147 0.225 0.098
O 0.663 0.671 0.080
O 0.332 0.969 0.902
O 0.835 0.444 0.890
O 0.380 0.153 0.594
O 0.846 0.153 0.583
Li has 4 O at 1.86–2.05 Å; Ag has 2 O at 2.08–2.13 Å; H has 1 O at 0.97–0.98 Å.
By those neighbours, the Li polyhedra share corners and edges with one another and form chains; no two Ag share an anion; no two H share an anion. All the bonds between cations and anions together form a three-dimensional network.

A calculation below may use another cell or other axes, or relax the structure again.

## Thermal expansion and heat capacity of polymorph S189

The phonons here are calculated in the learned interatomic potential that was used for the structure search.

A harmonic crystal doesn't expand. A real one does because its frequencies change with strain, so that straining it can lower the phonons' free energy at the cost of some elastic energy. Two routes are taken. The first expands to first order about the static structure, which gives every direction. The second finds the least of the free energy over several volumes, which also gives the bulk modulus against temperature, but it keeps the static shape of the cell at each volume. Neither includes the change of frequency that the phonons' own amplitudes bring.

### Polymorph S189

The structure (P1, 48 atoms) was taken from DFT and relaxed again in the learned potential, since phonons need a structure at rest in the forces that are used. Its volume went from 9.395 to 9.616 Å³ per atom, a change of 2.4%, and the furthest that an atom moved within the cell was 0.101 Å. The conventional cell is then a = 6.152, b = 6.296 and c = 13.767 Å, with α = 78.2°, β = 85.3° and γ = 62.2°.

The force constants come from moving each of the 48 atoms of the primitive cell by ±0.02 Å along three axes, in a supercell of 576 atoms whose shortest repeat is 18.9 Å. On a mesh of 10×10×4 wave vectors, which avoids Γ, the frequencies reach 113.84 THz and average 23.56 THz. The lowest is 0.22 THz, so none is imaginary.

The mesh's modes are spread as follows, per atom of the crystal. Each mode is divided among the elements by their shares of its kinetic energy.

| Frequency (THz) | All | H | Li | O | Ag |
| --- | --- | --- | --- | --- | --- |
| 0.00 to 3.80 | 0.5611 | 0.0080 | 0.0148 | 0.0914 | 0.4469 |
| 3.80 to 7.59 | 0.3765 | 0.0252 | 0.0476 | 0.2880 | 0.0156 |
| 7.59 to 11.39 | 0.3511 | 0.0188 | 0.0981 | 0.2292 | 0.0050 |
| 11.39 to 15.18 | 0.5283 | 0.0572 | 0.1940 | 0.2555 | 0.0216 |
| 15.18 to 18.98 | 0.2663 | 0.0367 | 0.1295 | 0.0898 | 0.0103 |
| 18.98 to 22.77 | 0.0833 | 0.0699 | 0.0072 | 0.0062 | 0.0001 |
| 22.77 to 26.57 | 0.1534 | 0.1418 | 0.0042 | 0.0073 | 0.0002 |
| 26.57 to 30.36 | 0.2230 | 0.2114 | 0.0031 | 0.0084 | 0.0002 |
| 30.36 to 34.16 | 0.1235 | 0.1172 | 0.0016 | 0.0047 | 0.0001 |
| 102.47 to 106.26 | 0.0417 | 0.0392 | 0.0000 | 0.0025 | 0.0000 |
| 106.26 to 110.06 | 0.0833 | 0.0783 | 0.0000 | 0.0050 | 0.0000 |
| 110.06 to 113.85 | 0.2083 | 0.1963 | 0.0000 | 0.0121 | 0.0000 |

#### Heat capacity and entropy

With x = hν/kT, a mode adds k·x²eˣ/(eˣ − 1)² to the heat capacity, k[x/(eˣ − 1) − ln(1 − e⁻ˣ)] to the entropy, and hν/2 + kT ln(1 − e⁻ˣ) to the free energy. These are averaged over the mesh, and given per atom. The mean square frequency is 1564.87 THz², which corresponds to a Debye temperature of (h/k)·√(5⟨ν²⟩/3) = 2451 K.

| T (K) | Free energy (meV) | Energy (meV) | Entropy (k) | Cv (k) | Cv (J/(g K)) |
| --- | --- | --- | --- | --- | --- |
| 0 | 146.13 | 146.13 | 0.0000 | 0.0000 | 0.0000 |
| 30 | 146.06 | 146.32 | 0.1020 | 0.2303 | 0.0772 |
| 40 | 145.93 | 146.57 | 0.1844 | 0.3450 | 0.1156 |
| 50 | 145.74 | 146.91 | 0.2723 | 0.4440 | 0.1488 |
| 75 | 144.91 | 148.10 | 0.4932 | 0.6538 | 0.2192 |
| 100 | 143.62 | 149.71 | 0.7073 | 0.8418 | 0.2822 |
| 125 | 141.87 | 151.72 | 0.9144 | 1.0186 | 0.3414 |
| 150 | 139.68 | 154.09 | 1.1148 | 1.1827 | 0.3964 |
| 200 | 134.05 | 159.82 | 1.4952 | 1.4658 | 0.4913 |
| 250 | 126.84 | 166.64 | 1.8476 | 1.6914 | 0.5670 |
| 300 | 118.17 | 174.32 | 2.1723 | 1.8692 | 0.6266 |
| 350 | 108.15 | 182.69 | 2.4713 | 2.0088 | 0.6734 |
| 400 | 96.90 | 191.59 | 2.7471 | 2.1188 | 0.7103 |
| 450 | 84.51 | 200.92 | 3.0019 | 2.2061 | 0.7395 |
| 500 | 71.06 | 210.58 | 3.2380 | 2.2760 | 0.7629 |
| 600 | 41.29 | 230.67 | 3.6628 | 2.3799 | 0.7978 |
| 700 | 8.08 | 251.51 | 4.0355 | 2.4540 | 0.8226 |
| 800 | −28.15 | 272.91 | 4.3670 | 2.5109 | 0.8417 |
| 900 | −67.08 | 294.76 | 4.6656 | 2.5578 | 0.8574 |
| 1000 | −108.48 | 316.98 | 4.9372 | 2.5981 | 0.8709 |

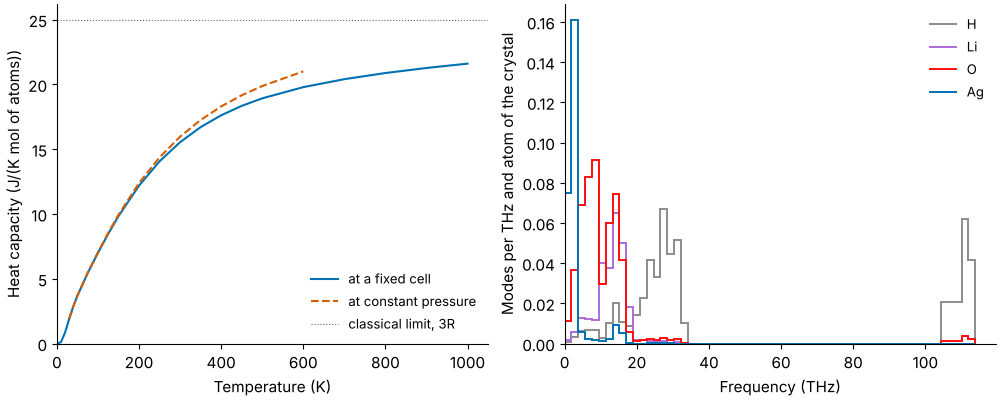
The lattice's heat capacity in S189 (left), and the density of the phonons from which it comes, divided among the elements by their shares of each mode's kinetic energy (right). The curve at constant pressure ends before the strain from warming passes 1.7% in the mean or 3% in one direction.

#### Stiffness

The cell was strained by ±0.6% in each of the six Voigt directions, with shears as engineering strains, and its atoms were relaxed each time. x, y and z are the Cartesian axes in which the conventional cell's unit vectors are a = (1.000, 0.000, 0.000), b = (0.467, 0.884, 0.000), c = (0.083, 0.187, 0.979). Stresses are in GPa, and positive in tension.

| Strain | xx | yy | zz | yz | xz | xy | Energy (meV/atom) | Largest shift (Å) |
| --- | --- | --- | --- | --- | --- | --- | --- | --- |
| +xx | 0.340 | 0.134 | 0.141 | 0.002 | −0.001 | −0.017 | 0.062 | 0.030 |
| −xx | −0.374 | −0.140 | −0.150 | −0.001 | 0.000 | 0.018 | 0.066 | 0.028 |
| +yy | 0.132 | 0.289 | 0.127 | −0.007 | 0.000 | 0.046 | 0.052 | 0.025 |
| −yy | −0.141 | −0.303 | −0.133 | 0.007 | −0.001 | −0.049 | 0.054 | 0.027 |
| +zz | 0.140 | 0.125 | 0.801 | −0.033 | −0.023 | 0.009 | 0.146 | 0.030 |
| −zz | −0.150 | −0.134 | −0.845 | 0.037 | 0.024 | −0.008 | 0.151 | 0.031 |
| +yz | 0.002 | −0.007 | −0.036 | 0.059 | −0.003 | −0.002 | 0.012 | 0.011 |
| −yz | −0.002 | 0.007 | 0.035 | −0.060 | 0.002 | 0.002 | 0.012 | 0.010 |
| +xz | −0.001 | 0.000 | −0.025 | −0.002 | 0.080 | −0.004 | 0.015 | 0.010 |
| −xz | 0.000 | −0.001 | 0.023 | 0.003 | −0.081 | 0.003 | 0.015 | 0.009 |
| +xy | −0.017 | 0.045 | 0.007 | −0.002 | −0.004 | 0.089 | 0.017 | 0.019 |
| −xy | 0.016 | −0.049 | −0.010 | 0.002 | 0.003 | −0.089 | 0.017 | 0.020 |

Each column of the stiffness is the difference between two such stresses over 0.012. So C₁₁ = (0.340 − (−0.374))/0.012 = 59.5 GPa. Making the matrix symmetric and giving it the relaxed structure's symmetry changes no entry by more than 0.1 GPa.

| C (GPa) | xx | yy | zz | yz | xz | xy |
| --- | --- | --- | --- | --- | --- | --- |
| xx | 59.5 | 22.8 | 24.2 | 0.3 | −0.1 | −2.8 |
| yy | 22.8 | 49.3 | 21.7 | −1.1 | 0.1 | 7.9 |
| zz | 24.2 | 21.7 | 137.2 | −5.9 | −4.0 | 1.4 |
| yz | 0.3 | −1.1 | −5.9 | 10.0 | −0.4 | −0.3 |
| xz | −0.1 | 0.1 | −4.0 | −0.4 | 13.4 | −0.6 |
| xy | −2.8 | 7.9 | 1.4 | −0.3 | −0.6 | 14.8 |

Its least eigenvalue is 9.5 GPa, so it resists every strain. Its inverse is the compliance S, and one over the sum of S's upper left nine entries is the static bulk modulus under even pressure, 35.4 GPa.

#### Grüneisen parameters

The force constants were calculated again in each of the twelve strained cells. A mode with eigenvector e and angular frequency ω then has γᵢ = −⟨e|∂D/∂εᵢ|e⟩/(2ω²) = −∂ln ω/∂εᵢ, where D is the dynamical matrix, and its volume parameter is the mean of γ along x, y and z. The optical modes at Γ are these. Modes within 0.005 THz share their mean. No separate long-range electric term is added to the phonons, so the splitting of longitudinal from transverse optical modes is missing at Γ and rough near it.

| Mode | THz | Mostly | γ xx | γ yy | γ zz | γ volume |
| --- | --- | --- | --- | --- | --- | --- |
| 4 | 1.29 | Ag 88% | 0.04 | 0.16 | 1.23 | 0.48 |
| 5 | 1.36 | Ag 88% | 0.05 | 0.06 | 1.39 | 0.50 |
| 6 | 1.45 | O 64% | −0.33 | 0.08 | −3.72 | −1.32 |
| 7 | 1.59 | Ag 84% | 1.59 | 3.39 | −0.46 | 1.51 |
| 8 | 1.71 | O 53% | 0.97 | 1.16 | −3.37 | −0.42 |
| 9 | 1.74 | Ag 79% | 0.69 | 2.63 | −1.16 | 0.72 |
| 10 | 1.81 | Ag 88% | 0.45 | 3.01 | 0.38 | 1.28 |
| 11 | 1.88 | Ag 81% | 1.11 | 1.37 | 0.17 | 0.88 |
| 12 | 1.98 | Ag 91% | 1.41 | 2.06 | 0.85 | 1.44 |
| 13 | 2.00 | Ag 88% | 1.38 | 2.25 | 0.36 | 1.33 |
| 14 | 2.16 | Ag 78% | 0.65 | 0.75 | 0.48 | 0.62 |
| 15 | 2.32 | Ag 83% | 0.74 | 2.17 | 1.79 | 1.56 |
| 16 | 2.38 | Ag 81% | 0.29 | 0.80 | 1.73 | 0.94 |
| 17 | 2.48 | Ag 97% | 1.79 | 4.43 | 0.51 | 2.24 |
| 18 | 2.54 | Ag 89% | 1.41 | 2.68 | 1.55 | 1.88 |
| 19 | 2.69 | Ag 83% | 1.38 | 0.89 | 1.73 | 1.33 |
| 20 | 2.72 | Ag 95% | 4.26 | 1.23 | 1.19 | 2.23 |
| 21 | 2.73 | Ag 92% | 3.47 | 1.13 | 1.23 | 1.94 |
| 22 | 2.79 | Ag 94% | 3.91 | 1.31 | 0.88 | 2.04 |
| 23 | 2.83 | Ag 96% | 4.52 | 1.62 | 0.64 | 2.26 |
| 24 | 2.88 | Ag 85% | 2.01 | 1.01 | 1.93 | 1.65 |
| 25 | 3.00 | Ag 81% | 1.24 | 0.52 | 2.10 | 1.29 |
| 26 | 3.11 | Ag 82% | 0.81 | 0.58 | 3.62 | 1.67 |
| 27 | 3.50 | O 62% | 0.12 | −0.56 | 0.77 | 0.11 |
| 28 | 3.61 | O 55% | 0.01 | −0.29 | 0.20 | −0.03 |
| 29 | 3.70 | O 65% | 1.09 | −0.97 | −0.44 | −0.11 |
| 30 | 3.79 | O 57% | −0.18 | −0.44 | −0.16 | −0.26 |
| 31 | 3.90 | O 71% | 0.68 | 2.82 | −3.18 | 0.11 |
| 32 | 4.29 | O 75% | −0.06 | 0.96 | −0.02 | 0.29 |
| 33 | 4.45 | O 79% | −0.45 | 1.23 | −0.19 | 0.20 |
| 34 | 5.05 | O 73% | 0.50 | 0.04 | 0.70 | 0.41 |
| 35 | 5.07 | O 77% | −0.44 | 0.49 | −0.39 | −0.11 |
| 36 | 5.25 | O 76% | 1.65 | 0.37 | −0.44 | 0.53 |
| 37 | 5.36 | O 80% | 0.93 | 0.38 | 0.14 | 0.48 |
| 38 | 5.74 | O 80% | 0.47 | 0.62 | 0.63 | 0.57 |
| 39 | 5.84 | O 79% | 1.19 | 0.45 | 0.35 | 0.67 |
| 40 | 6.06 | O 82% | 1.14 | 0.45 | 0.33 | 0.64 |
| 41 | 6.35 | O 84% | 1.25 | 0.36 | 0.66 | 0.76 |
| 42 | 6.92 | O 76% | 2.16 | −0.14 | 0.36 | 0.79 |
| 43 | 7.19 | O 85% | 0.90 | −0.05 | 0.55 | 0.47 |
| 44 | 7.34 | O 83% | 1.17 | 0.41 | 0.21 | 0.59 |
| 45 | 7.70 | O 76% | 1.30 | 0.78 | 0.40 | 0.83 |
| 46 | 7.83 | O 81% | 1.29 | 1.30 | 0.33 | 0.97 |
| 47 | 8.06 | O 84% | 1.07 | 1.29 | 0.22 | 0.86 |
| 48 | 8.36 | O 83% | 1.41 | 1.69 | 0.52 | 1.21 |
| 49 | 8.48 | O 85% | 2.34 | 1.31 | 0.22 | 1.29 |
| 50 | 8.81 | O 83% | 1.95 | 1.02 | 0.51 | 1.16 |
| 51 | 8.88 | O 84% | 1.96 | 1.32 | 0.36 | 1.21 |
| 52 | 9.02 | O 72% | 1.08 | 1.27 | 0.84 | 1.06 |
| 53 | 9.24 | O 81% | 1.18 | 1.02 | 0.53 | 0.91 |
| 54 | 9.57 | O 75% | 1.36 | 1.19 | 1.06 | 1.20 |
| 55 | 9.74 | O 79% | 1.61 | 0.84 | 0.83 | 1.09 |
| 56 | 9.88 | O 77% | 1.89 | 1.12 | 0.86 | 1.29 |
| 57 | 10.55 | O 51% | 0.55 | 0.56 | 1.67 | 0.93 |
| 58 | 10.93 | Li 45% | 1.66 | −0.57 | 1.32 | 0.80 |
| 59 | 10.98 | Li 68% | 1.32 | 0.60 | 2.82 | 1.58 |
| 60 | 11.06 | Li 59% | 1.12 | 0.47 | 2.35 | 1.31 |
| 61 | 11.16 | Li 73% | 1.05 | 0.94 | 2.69 | 1.56 |
| 62 | 11.27 | Li 56% | 1.15 | 0.46 | 1.82 | 1.15 |
| 63 | 11.44 | Li 52% | 0.84 | 0.54 | 2.02 | 1.13 |
| 64 | 11.85 | O 54% | 1.13 | −0.30 | 1.45 | 0.76 |
| 65 | 11.96 | Li 51% | 0.94 | 0.41 | 2.01 | 1.12 |
| 66 | 12.20 | O 76% | 0.56 | 0.10 | 2.81 | 1.16 |
| 67 | 12.30 | O 45% | 0.89 | 0.03 | 1.86 | 0.93 |
| 68 | 12.52 | O 49% | 0.90 | 0.40 | 2.60 | 1.30 |
| 69 | 12.63 | O 56% | 0.88 | 0.44 | 2.17 | 1.16 |
| 70 | 12.78 | O 50% | 0.82 | 0.48 | 2.17 | 1.16 |
| 71 | 12.83 | O 61% | 0.65 | 0.16 | 2.14 | 0.98 |
| 72 | 13.13 | O 46% | 0.80 | 0.49 | 2.25 | 1.18 |
| 73 | 13.26 | O 46% | 1.09 | 0.29 | 1.65 | 1.01 |
| 74 | 13.40 | O 41% | 1.08 | 0.28 | 2.01 | 1.12 |
| 75 | 13.43 | Li 58% | 1.03 | 0.98 | 1.75 | 1.25 |
| 76 | 13.73 | Li 57% | 1.04 | 1.02 | 1.37 | 1.14 |
| 77 | 13.84 | O 51% | 0.93 | 0.62 | 1.54 | 1.03 |
| 78 | 13.88 | Li 58% | 1.48 | 0.65 | 1.45 | 1.20 |
| 79 | 13.95 | Li 39% | 1.78 | 0.53 | 0.98 | 1.10 |
| 80 | 14.08 | Li 63% | 0.86 | 1.06 | 0.96 | 0.96 |
| 81 | 14.28 | O 69% | 0.33 | 0.40 | 2.23 | 0.99 |
| 82 | 14.51 | O 62% | 0.59 | 0.41 | 2.34 | 1.11 |
| 83 | 14.68 | O 60% | 0.48 | 0.57 | 1.83 | 0.96 |
| 84 | 14.71 | O 67% | 0.33 | 0.45 | 2.41 | 1.07 |
| 85 | 14.89 | Li 45% | 0.73 | 0.93 | 1.46 | 1.04 |
| 86 | 14.92 | Li 49% | 0.86 | 0.63 | 1.58 | 1.02 |
| 87 | 14.97 | O 51% | 0.67 | 0.69 | 1.92 | 1.09 |
| 88 | 15.01 | O 50% | 0.71 | 0.61 | 1.84 | 1.05 |
| 89 | 15.25 | Li 48% | 0.66 | 0.77 | 1.64 | 1.03 |
| 90 | 15.36 | O 63% | 0.37 | 0.69 | 2.28 | 1.11 |
| 91 | 15.46 | O 49% | 0.86 | 0.70 | 1.72 | 1.09 |
| 92 | 15.69 | Li 69% | 1.37 | 0.78 | 1.76 | 1.31 |
| 93 | 15.76 | Li 50% | 0.94 | 0.88 | 1.64 | 1.15 |
| 94 | 15.91 | Li 57% | 0.70 | 1.33 | 1.10 | 1.04 |
| 95 | 16.23 | Li 59% | 1.19 | 0.18 | 1.17 | 0.85 |
| 96 | 16.30 | Li 60% | 0.95 | 0.87 | 1.29 | 1.04 |
| 97 | 16.73 | O 58% | 0.51 | 0.55 | 1.37 | 0.81 |
| 98 | 16.92 | Li 49% | 0.56 | 0.58 | 1.72 | 0.96 |
| 99 | 17.16 | Li 65% | 0.86 | 0.88 | 0.94 | 0.89 |
| 100 | 17.61 | Li 56% | 0.89 | 0.45 | 0.80 | 0.71 |
| 101 | 20.67 | H 86% | 0.15 | 1.81 | −0.52 | 0.48 |
| 102 | 21.48 | H 85% | 1.15 | 0.87 | −0.01 | 0.67 |
| 103 | 21.62 | H 84% | 0.01 | 1.29 | 0.08 | 0.46 |
| 104 | 22.74 | H 90% | 0.89 | 0.73 | 0.36 | 0.66 |
| 105 | 23.37 | H 93% | 2.04 | 0.93 | −0.16 | 0.94 |
| 106 | 23.48 | H 89% | 0.46 | 0.86 | −0.40 | 0.31 |
| 107 | 23.93 | H 92% | 2.01 | 0.90 | 0.33 | 1.08 |
| 108 | 23.99 | H 92% | 1.07 | 1.29 | −0.24 | 0.71 |
| 109 | 24.58 | H 92% | 1.23 | −0.02 | −1.13 | 0.03 |
| 110 | 25.52 | H 93% | 0.31 | 0.28 | −0.15 | 0.15 |
| 111 | 25.76 | H 93% | 1.37 | 0.49 | −0.49 | 0.46 |
| 112 | 26.48 | H 94% | 1.04 | 0.79 | 0.01 | 0.61 |
| 113 | 26.98 | H 94% | 0.69 | 0.54 | −0.29 | 0.31 |
| 114 | 27.13 | H 95% | 0.52 | 0.31 | 0.21 | 0.35 |
| 115 | 27.26 | H 94% | 0.67 | 0.25 | −0.08 | 0.28 |
| 116 | 27.99 | H 93% | 1.37 | 0.60 | 0.02 | 0.66 |
| 117 | 28.05 | H 94% | 0.88 | 0.40 | 0.55 | 0.61 |
| 118 | 28.46 | H 93% | 0.58 | 0.21 | −0.01 | 0.26 |
| 119 | 29.36 | H 96% | 0.82 | 0.38 | 0.37 | 0.52 |
| 120 | 29.77 | H 96% | 1.75 | 0.46 | 0.15 | 0.79 |
| 121 | 29.80 | H 95% | 0.84 | 0.46 | −0.06 | 0.41 |
| 122 | 30.22 | H 95% | 0.65 | 0.47 | −0.15 | 0.32 |
| 123 | 30.77 | H 96% | 1.05 | 0.49 | 0.21 | 0.58 |
| 124 | 30.89 | H 94% | 0.80 | 0.58 | 0.26 | 0.55 |
| 125 | 31.12 | H 95% | 1.03 | 0.80 | 0.49 | 0.77 |
| 126 | 31.38 | H 94% | 1.00 | 0.49 | 0.13 | 0.54 |
| 127 | 32.20 | H 95% | 0.75 | 0.05 | −0.26 | 0.18 |
| 128 | 32.97 | H 95% | 0.53 | 0.59 | 0.13 | 0.42 |
| 129 | 105.15 | H 94% | −0.68 | 0.07 | 0.31 | −0.10 |
| 130 | 106.12 | H 94% | −0.07 | −0.26 | 0.16 | −0.06 |
| 131 | 107.49 | H 94% | −0.52 | −0.25 | 0.12 | −0.22 |
| 132 | 107.84 | H 94% | −0.49 | −0.21 | 0.08 | −0.21 |
| 133 | 109.36 | H 94% | −0.16 | −0.21 | −0.18 | −0.18 |
| 134 | 109.91 | H 94% | −0.23 | −0.31 | −0.03 | −0.19 |
| 135 | 110.22 | H 94% | −0.15 | −0.06 | 0.10 | −0.03 |
| 136 | 110.30 | H 94% | −0.30 | 0.12 | 0.01 | −0.06 |
| 137 | 110.51 | H 94% | −0.25 | −0.12 | −0.19 | −0.19 |
| 138 | 110.60 | H 94% | −0.16 | −0.28 | −0.03 | −0.16 |
| 139 | 111.28 | H 94% | −0.14 | 0.03 | 0.10 | −0.01 |
| 140 | 111.73 | H 94% | −0.01 | −0.14 | 0.21 | 0.02 |
| 141 | 112.32 | H 94% | −0.06 | 0.01 | 0.11 | 0.02 |
| 142 | 112.61 | H 94% | −0.03 | −0.10 | 0.00 | −0.04 |
| 143 | 112.90 | H 94% | −0.04 | −0.08 | 0.08 | −0.01 |
| 144 | 113.80 | H 94% | −0.11 | 0.20 | 0.16 | 0.08 |

Over the whole mesh, with the branches numbered by frequency at each wave vector:

| Branch | Range (THz) | Mean γ | Its standard deviation | Heat capacity at 300 K (k) | Mostly |
| --- | --- | --- | --- | --- | --- |
| 1 | 0.22 to 1.47 | 1.31 | 0.78 | 0.998 | Ag 76% |
| 2 | 0.30 to 1.56 | 1.08 | 0.44 | 0.997 | Ag 78% |
| 3 | 0.47 to 1.65 | 1.21 | 0.50 | 0.996 | Ag 82% |
| 4 | 0.87 to 1.72 | 1.20 | 0.44 | 0.995 | Ag 85% |
| 5 | 1.25 to 1.79 | 1.30 | 0.26 | 0.994 | Ag 86% |
| 6 | 1.49 to 1.89 | 1.36 | 0.23 | 0.994 | Ag 87% |
| 7 | 1.59 to 2.00 | 1.30 | 0.27 | 0.993 | Ag 88% |
| 8 | 1.70 to 2.06 | 1.35 | 0.24 | 0.993 | Ag 88% |
| 9 | 1.77 to 2.09 | 1.37 | 0.25 | 0.992 | Ag 89% |
| 10 | 1.83 to 2.17 | 1.38 | 0.32 | 0.991 | Ag 87% |
| 11 | 1.91 to 2.20 | 1.51 | 0.29 | 0.991 | Ag 88% |
| 12 | 1.98 to 2.25 | 1.52 | 0.30 | 0.990 | Ag 88% |
| 13 | 2.02 to 2.30 | 1.43 | 0.39 | 0.990 | Ag 84% |
| 14 | 2.16 to 2.37 | 1.47 | 0.41 | 0.989 | Ag 83% |
| 15 | 2.28 to 2.43 | 1.66 | 0.27 | 0.988 | Ag 88% |
| 16 | 2.35 to 2.50 | 1.61 | 0.35 | 0.988 | Ag 87% |
| 17 | 2.39 to 2.58 | 1.57 | 0.39 | 0.987 | Ag 84% |
| 18 | 2.43 to 2.66 | 1.70 | 0.28 | 0.986 | Ag 86% |
| 19 | 2.47 to 2.70 | 1.74 | 0.25 | 0.986 | Ag 88% |
| 20 | 2.55 to 2.74 | 1.79 | 0.24 | 0.985 | Ag 89% |
| 21 | 2.61 to 2.77 | 1.70 | 0.30 | 0.984 | Ag 87% |
| 22 | 2.67 to 2.83 | 1.56 | 0.32 | 0.984 | Ag 83% |
| 23 | 2.72 to 2.91 | 1.42 | 0.31 | 0.983 | Ag 80% |
| 24 | 2.80 to 3.00 | 1.31 | 0.25 | 0.982 | Ag 78% |
| 25 | 2.86 to 3.63 | 0.93 | 0.41 | 0.980 | Ag 55% |
| 26 | 2.95 to 4.14 | 0.52 | 0.48 | 0.976 | O 53% |
| 27 | 3.05 to 4.31 | 0.42 | 0.33 | 0.971 | O 64% |
| 28 | 3.13 to 4.54 | 0.49 | 0.36 | 0.967 | O 66% |
| 29 | 3.61 to 4.64 | 0.51 | 0.38 | 0.963 | O 70% |
| 30 | 3.80 to 4.87 | 0.55 | 0.41 | 0.959 | O 71% |
| 31 | 3.92 to 5.05 | 0.61 | 0.41 | 0.956 | O 72% |
| 32 | 4.33 to 5.34 | 0.80 | 0.47 | 0.951 | O 75% |
| 33 | 4.50 to 5.51 | 0.72 | 0.31 | 0.946 | O 76% |
| 34 | 4.85 to 5.68 | 0.74 | 0.30 | 0.942 | O 75% |
| 35 | 4.96 to 5.85 | 0.72 | 0.29 | 0.938 | O 76% |
| 36 | 5.16 to 5.99 | 0.77 | 0.29 | 0.934 | O 76% |
| 37 | 5.39 to 6.12 | 0.81 | 0.28 | 0.930 | O 78% |
| 38 | 5.53 to 6.29 | 0.85 | 0.29 | 0.927 | O 78% |
| 39 | 5.88 to 6.58 | 0.83 | 0.17 | 0.922 | O 80% |
| 40 | 6.08 to 6.68 | 0.82 | 0.13 | 0.918 | O 80% |
| 41 | 6.32 to 6.90 | 0.85 | 0.19 | 0.913 | O 81% |
| 42 | 6.58 to 7.05 | 0.89 | 0.16 | 0.908 | O 80% |
| 43 | 6.66 to 7.39 | 0.74 | 0.19 | 0.901 | O 82% |
| 44 | 6.95 to 7.53 | 0.81 | 0.18 | 0.895 | O 80% |
| 45 | 7.13 to 7.69 | 0.88 | 0.16 | 0.890 | O 78% |
| 46 | 7.44 to 7.89 | 0.85 | 0.12 | 0.883 | O 80% |
| 47 | 7.74 to 8.04 | 0.82 | 0.08 | 0.878 | O 80% |
| 48 | 7.87 to 8.35 | 0.92 | 0.18 | 0.873 | O 82% |
| 49 | 7.96 to 8.50 | 0.96 | 0.20 | 0.867 | O 84% |
| 50 | 8.27 to 8.73 | 0.92 | 0.19 | 0.860 | O 84% |
| 51 | 8.37 to 9.00 | 0.96 | 0.11 | 0.855 | O 82% |
| 52 | 8.47 to 9.12 | 0.93 | 0.14 | 0.851 | O 82% |
| 53 | 8.60 to 9.30 | 0.95 | 0.12 | 0.846 | O 80% |
| 54 | 8.67 to 9.62 | 0.99 | 0.14 | 0.841 | O 81% |
| 55 | 8.96 to 9.71 | 1.07 | 0.08 | 0.834 | O 84% |
| 56 | 9.13 to 9.89 | 1.14 | 0.13 | 0.826 | O 83% |
| 57 | 10.46 to 10.80 | 1.14 | 0.13 | 0.791 | Li 56% |
| 58 | 10.61 to 10.95 | 1.20 | 0.12 | 0.785 | Li 58% |
| 59 | 10.83 to 11.10 | 1.44 | 0.18 | 0.779 | Li 67% |
| 60 | 10.97 to 11.21 | 1.27 | 0.20 | 0.774 | Li 59% |
| 61 | 11.15 to 11.34 | 1.35 | 0.13 | 0.769 | Li 62% |
| 62 | 11.24 to 11.43 | 1.23 | 0.09 | 0.766 | Li 62% |
| 63 | 11.40 to 11.62 | 1.21 | 0.13 | 0.760 | Li 59% |
| 64 | 11.51 to 11.91 | 1.12 | 0.09 | 0.753 | Li 52% |
| 65 | 11.87 to 12.18 | 1.08 | 0.09 | 0.740 | O 68% |
| 66 | 12.13 to 12.37 | 1.08 | 0.07 | 0.733 | O 69% |
| 67 | 12.27 to 12.53 | 1.03 | 0.13 | 0.727 | O 65% |
| 68 | 12.47 to 12.77 | 1.07 | 0.08 | 0.720 | O 64% |
| 69 | 12.58 to 12.94 | 1.06 | 0.07 | 0.714 | O 52% |
| 70 | 12.69 to 13.07 | 1.04 | 0.07 | 0.709 | O 57% |
| 71 | 12.79 to 13.26 | 1.08 | 0.09 | 0.704 | O 55% |
| 72 | 13.03 to 13.42 | 1.13 | 0.11 | 0.698 | O 43% |
| 73 | 13.22 to 13.51 | 1.08 | 0.09 | 0.693 | O 42% |
| 74 | 13.33 to 13.63 | 1.08 | 0.09 | 0.688 | Li 45% |
| 75 | 13.41 to 13.81 | 1.08 | 0.10 | 0.682 | Li 45% |
| 76 | 13.65 to 13.93 | 1.07 | 0.08 | 0.677 | Li 47% |
| 77 | 13.75 to 14.06 | 1.10 | 0.10 | 0.672 | Li 49% |
| 78 | 13.90 to 14.28 | 1.09 | 0.08 | 0.667 | Li 45% |
| 79 | 13.97 to 14.35 | 1.05 | 0.08 | 0.663 | Li 42% |
| 80 | 14.11 to 14.47 | 1.02 | 0.06 | 0.657 | O 45% |
| 81 | 14.30 to 14.54 | 1.03 | 0.05 | 0.653 | O 50% |
| 82 | 14.44 to 14.65 | 1.03 | 0.07 | 0.648 | O 54% |
| 83 | 14.57 to 14.74 | 1.04 | 0.06 | 0.644 | O 55% |
| 84 | 14.67 to 14.82 | 1.05 | 0.05 | 0.641 | O 56% |
| 85 | 14.74 to 14.93 | 1.06 | 0.05 | 0.638 | O 49% |
| 86 | 14.86 to 15.02 | 1.05 | 0.06 | 0.634 | O 47% |
| 87 | 14.94 to 15.21 | 1.05 | 0.05 | 0.630 | O 44% |
| 88 | 15.03 to 15.31 | 1.01 | 0.04 | 0.624 | O 49% |
| 89 | 15.19 to 15.44 | 1.02 | 0.08 | 0.620 | O 51% |
| 90 | 15.34 to 15.71 | 1.06 | 0.09 | 0.614 | O 48% |
| 91 | 15.45 to 15.79 | 1.12 | 0.08 | 0.610 | Li 45% |
| 92 | 15.61 to 15.89 | 1.09 | 0.09 | 0.605 | Li 46% |
| 93 | 15.76 to 15.97 | 1.08 | 0.06 | 0.601 | Li 45% |
| 94 | 15.85 to 16.12 | 1.03 | 0.08 | 0.595 | Li 54% |
| 95 | 16.04 to 16.36 | 0.94 | 0.09 | 0.588 | Li 56% |
| 96 | 16.18 to 16.57 | 0.96 | 0.07 | 0.582 | Li 57% |
| 97 | 16.35 to 17.17 | 0.97 | 0.08 | 0.565 | Li 59% |
| 98 | 16.57 to 17.73 | 0.93 | 0.06 | 0.553 | Li 59% |
| 99 | 17.15 to 18.25 | 0.85 | 0.09 | 0.539 | Li 53% |
| 100 | 17.48 to 18.60 | 0.74 | 0.05 | 0.525 | Li 49% |
| 101 | 19.12 to 20.93 | 0.67 | 0.13 | 0.449 | H 82% |
| 102 | 19.79 to 21.43 | 0.66 | 0.04 | 0.434 | H 83% |
| 103 | 20.88 to 21.89 | 0.63 | 0.08 | 0.408 | H 84% |
| 104 | 21.02 to 22.71 | 0.71 | 0.04 | 0.391 | H 87% |
| 105 | 23.28 to 23.69 | 0.40 | 0.21 | 0.345 | H 91% |
| 106 | 23.40 to 24.05 | 0.62 | 0.19 | 0.339 | H 92% |
| 107 | 23.85 to 24.10 | 0.67 | 0.31 | 0.332 | H 93% |
| 108 | 23.92 to 24.36 | 0.62 | 0.15 | 0.328 | H 92% |
| 109 | 24.60 to 25.17 | 0.15 | 0.10 | 0.307 | H 92% |
| 110 | 25.39 to 26.10 | 0.36 | 0.14 | 0.286 | H 94% |
| 111 | 25.73 to 26.50 | 0.50 | 0.05 | 0.278 | H 94% |
| 112 | 26.48 to 26.74 | 0.51 | 0.16 | 0.264 | H 95% |
| 113 | 26.71 to 26.98 | 0.40 | 0.14 | 0.259 | H 94% |
| 114 | 26.82 to 27.16 | 0.47 | 0.08 | 0.255 | H 95% |
| 115 | 26.90 to 27.26 | 0.47 | 0.11 | 0.253 | H 95% |
| 116 | 27.65 to 27.99 | 0.36 | 0.12 | 0.237 | H 94% |
| 117 | 28.02 to 28.32 | 0.44 | 0.12 | 0.229 | H 94% |
| 118 | 28.23 to 28.54 | 0.39 | 0.10 | 0.224 | H 93% |
| 119 | 29.19 to 29.41 | 0.62 | 0.10 | 0.206 | H 96% |
| 120 | 29.34 to 29.76 | 0.61 | 0.08 | 0.203 | H 96% |
| 121 | 29.53 to 29.82 | 0.51 | 0.08 | 0.199 | H 95% |
| 122 | 29.94 to 30.33 | 0.41 | 0.06 | 0.190 | H 96% |
| 123 | 30.33 to 30.77 | 0.65 | 0.06 | 0.184 | H 95% |
| 124 | 30.41 to 30.87 | 0.45 | 0.09 | 0.182 | H 95% |
| 125 | 30.82 to 31.12 | 0.71 | 0.04 | 0.176 | H 95% |
| 126 | 31.10 to 31.43 | 0.55 | 0.02 | 0.171 | H 94% |
| 127 | 32.09 to 32.21 | 0.17 | 0.02 | 0.156 | H 95% |
| 128 | 32.64 to 32.96 | 0.41 | 0.02 | 0.147 | H 95% |
| 129 | 105.15 to 105.38 | −0.09 | 0.00 | 0.000 | H 94% |
| 130 | 106.12 to 106.22 | −0.06 | 0.00 | 0.000 | H 94% |
| 131 | 107.49 to 107.61 | −0.21 | 0.00 | 0.000 | H 94% |
| 132 | 107.83 to 107.96 | −0.20 | 0.00 | 0.000 | H 94% |
| 133 | 109.36 to 109.46 | −0.18 | 0.00 | 0.000 | H 94% |
| 134 | 109.90 to 109.93 | −0.19 | 0.00 | 0.000 | H 94% |
| 135 | 110.22 to 110.27 | −0.04 | 0.00 | 0.000 | H 94% |
| 136 | 110.30 to 110.41 | −0.05 | 0.00 | 0.000 | H 94% |
| 137 | 110.51 to 110.58 | −0.18 | 0.00 | 0.000 | H 94% |
| 138 | 110.61 to 110.73 | −0.15 | 0.00 | 0.000 | H 94% |
| 139 | 111.28 to 111.42 | 0.00 | 0.00 | 0.000 | H 94% |
| 140 | 111.73 to 111.85 | 0.02 | 0.00 | 0.000 | H 94% |
| 141 | 112.30 to 112.35 | 0.02 | 0.00 | 0.000 | H 94% |
| 142 | 112.59 to 112.64 | −0.04 | 0.00 | 0.000 | H 94% |
| 143 | 112.87 to 112.91 | −0.01 | 0.00 | 0.000 | H 94% |
| 144 | 113.79 to 113.84 | 0.08 | 0.00 | 0.000 | H 94% |

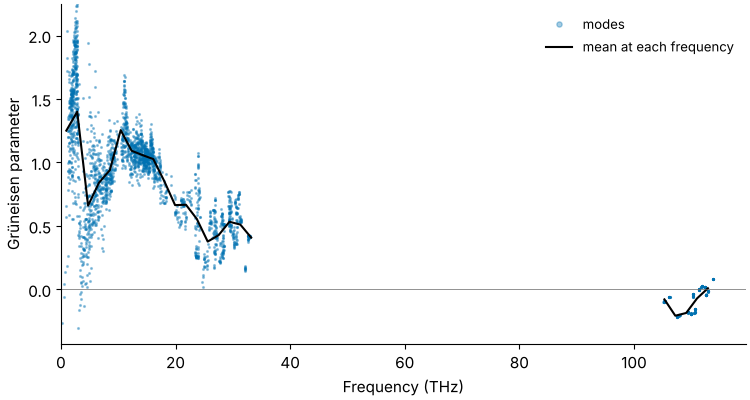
The volume Grüneisen parameters of 2,500 modes of S189 picked at random from the mesh, of which 9 lie outside the plot. A positive one softens as the crystal swells. Modes with a negative one hold 0.7% of the heat capacity at 300 K.

#### Expansion to first order

Warming at a fixed cell builds up a thermal pressure, positive in compression, whose slope with temperature is Σ c·γᵢ/V over the modes, where c is a mode's heat capacity. Letting the cell yield turns that into α = S·Σ c·γ/V. At 300 K, Cv = 1.8692 k per atom and V = 9.616 Å³ per atom, so Cv/V = 2.6837 MPa/K.

| Direction | γ, weighted by heat capacity | Thermal pressure's slope (MPa/K) | α (10⁻⁶/K) |
| --- | --- | --- | --- |
| xx | 1.291 | 3.465 | 44.85 |
| yy | 0.904 | 2.426 | 28.06 |
| zz | 0.929 | 2.493 | 5.13 |
| yz | −0.099 | −0.267 | −22.26 |
| xz | 0.015 | 0.041 | 3.49 |
| xy | −0.041 | −0.111 | −14.69 |

The first three add up to a volume coefficient of 78.0×10⁻⁶/K, and the shears are engineering strains. The tensor's principal values are 0.6, 29.1, 48.4×10⁻⁶/K. Zero-point motion alone swells the static cell by 2.10% in volume. The heat capacity at constant pressure adds T·V·α·C·α, which is 0.0510 k per atom at 300 K.

| T (K) | γ = αBV/Cv | α along a (10⁻⁶/K) | along b | along c | α volume | Volume over the static one (%) | Cp (J/(K mol of atoms)) |
| --- | --- | --- | --- | --- | --- | --- | --- |
| 30 | 1.424 | 8.38 | 5.88 | −0.89 | 13.31 | 2.116 | 1.916 |
| 40 | 1.405 | 12.20 | 8.40 | −1.33 | 19.67 | 2.133 | 2.872 |
| 50 | 1.375 | 15.38 | 10.26 | −1.79 | 24.75 | 2.155 | 3.699 |
| 75 | 1.301 | 21.45 | 13.50 | −2.64 | 34.51 | 2.230 | 5.459 |
| 100 | 1.240 | 26.01 | 15.88 | −2.66 | 42.34 | 2.326 | 7.043 |
| 125 | 1.190 | 29.74 | 17.82 | −2.00 | 49.15 | 2.441 | 8.542 |
| 150 | 1.150 | 32.88 | 19.46 | −1.08 | 55.14 | 2.571 | 9.942 |
| 200 | 1.093 | 37.92 | 22.09 | 0.59 | 64.96 | 2.872 | 12.384 |
| 250 | 1.055 | 41.79 | 24.10 | 1.64 | 72.40 | 3.217 | 14.368 |
| 300 | 1.029 | 44.85 | 25.65 | 2.18 | 78.04 | 3.593 | 15.965 |
| 350 | 1.010 | 47.28 | 26.86 | 2.42 | 82.33 | 3.995 | 17.253 |
| 400 | 0.997 | 49.21 | 27.81 | 2.51 | 85.64 | 4.415 | 18.299 |
| 450 | 0.986 | 50.76 | 28.56 | 2.51 | 88.21 | 4.850 | 19.157 |
| 500 | 0.977 | 52.00 | 29.15 | 2.48 | 90.23 | 5.296 | 19.872 |
| 600 | 0.965 | 53.81 | 30.02 | 2.39 | 93.13 | 6.214 | 21.003 |

Under 30 K the mesh is too coarse for the few modes that count. By 700 K the strain from warming has passed 1.7% in the mean or 3% in one direction, and a theory of first order gives no value.

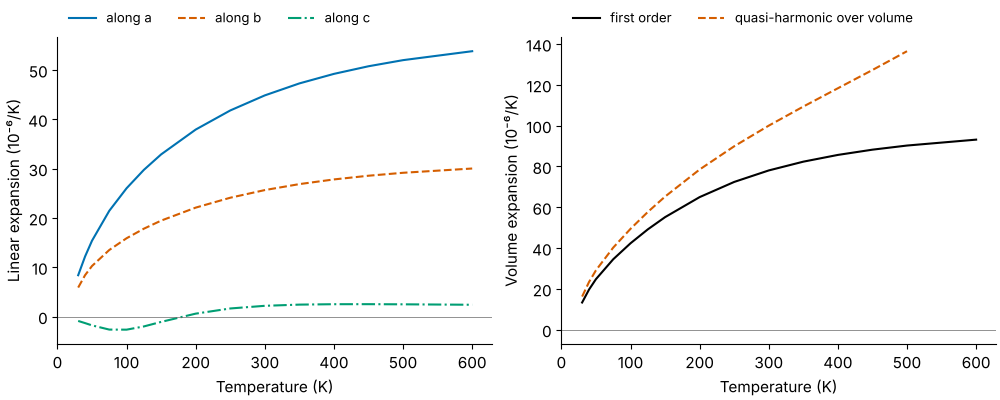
The coefficients of thermal expansion of S189, along the conventional cell's axes to first order (left) and of its volume (right). The first-order curves end before the strain from warming passes 1.7% in the mean or 3% in one direction. The quasi-harmonic curve ends where its least free energy leaves the volumes in the fit, or at 1,000 K.

#### The quasi-harmonic approximation over volume

At each of these volumes the cell's shape and the atoms were relaxed in the static potential, and the phonons were calculated again. Energies are in meV per atom, the static one being measured from the static minimum.

| Change (%) | Volume (Å³/atom) | Static energy | Static pressure (GPa) | Lowest mode (THz) | Mean (THz) | Phonons' free energy at 0 K | 300 K | 600 K | 900 K | In the fit |
| --- | --- | --- | --- | --- | --- | --- | --- | --- | --- | --- |
| −3.5 | 9.280 | 1.42 | 1.416 | 0.25i | 23.815 | 147.74 | 120.89 | 45.99 | −60.20 | no |
| −2.0 | 9.424 | 0.45 | 0.764 | 0.23 | 23.702 | 147.04 | 119.70 | 43.93 | −63.22 | yes |
| −1.0 | 9.520 | 0.11 | 0.368 | 0.23 | 23.629 | 146.58 | 118.94 | 42.61 | −65.15 | yes |
| 0.0 | 9.616 | 0.00 | 0.000 | 0.22 | 23.556 | 146.13 | 118.17 | 41.28 | −67.09 | yes |
| 1.0 | 9.712 | 0.10 | −0.340 | 0.22 | 23.484 | 145.68 | 117.40 | 39.95 | −69.03 | yes |
| 2.0 | 9.808 | 0.40 | −0.655 | 0.22 | 23.417 | 145.27 | 116.68 | 38.70 | −70.87 | yes |
| 3.5 | 9.953 | 1.19 | −1.085 | 0.21 | 23.316 | 144.64 | 115.57 | 36.77 | −73.69 | yes |
| 5.0 | 10.097 | 2.34 | −1.465 | 0.21 | 23.222 | 144.06 | 114.50 | 34.89 | −76.45 | yes |
| 7.0 | 10.289 | 4.37 | −1.896 | 0.20 | 23.097 | 143.28 | 113.02 | 32.26 | −80.31 | yes |
| 9.5 | 10.530 | 3.53 | −2.220 | 0.20 | 23.078 | 143.16 | 112.61 | 31.50 | −81.42 | no |

Modes that are imaginary or under 0.1 THz are left out of the sums, and take their entropy with them. So the fit uses the longest run of volumes round the static one in which a real lowest mode keeps a third of its frequency, the share that is left out changes by under 0.05%, the cell relaxed, and the results lie on smooth curves.

The static energy is fitted by a third-order Birch–Murnaghan curve, which gives the calculated pressures within 0.01 GPa, and the phonons' free energy by a parabola, which misses it at 300 K by at most 0.027 meV per atom. Their sum F is least at the equilibrium volume. There B = V·∂²F/∂V², α = (∂s/∂V)/B with s the entropy, and Cp = Cv + T·V·B·α².

| T (K) | Volume (Å³/atom) | B (GPa) | α volume (10⁻⁶/K) | The same to first order | Cp (J/(K mol of atoms)) |
| --- | --- | --- | --- | --- | --- |
| 0 | 9.8226 | 32.3 | 0.0 | 0.0 | 0.000 |
| 50 | 9.8286 | 32.1 | 29.1 | 24.8 | 3.803 |
| 75 | 9.8373 | 31.8 | 40.2 | 34.5 | 5.578 |
| 100 | 9.8483 | 31.5 | 49.4 | 42.3 | 7.185 |
| 125 | 9.8615 | 31.1 | 57.7 | 49.1 | 8.709 |
| 150 | 9.8767 | 30.7 | 65.2 | 55.1 | 10.131 |
| 200 | 9.9124 | 29.8 | 78.5 | 65.0 | 12.613 |
| 250 | 9.9541 | 28.8 | 89.9 | 72.4 | 14.633 |
| 300 | 10.0015 | 27.8 | 100.0 | 78.0 | 16.271 |
| 350 | 10.0541 | 26.7 | 109.3 | 82.3 | 17.608 |
| 400 | 10.1114 | 25.6 | 118.3 | 85.6 | 18.715 |
| 450 | 10.1737 | 24.4 | 127.3 | 88.2 | 19.653 |
| 500 | 10.2410 | 23.2 | 136.5 | 90.2 | 20.471 |

By 600 K the least free energy has left the volumes in the fit, and no value is given.

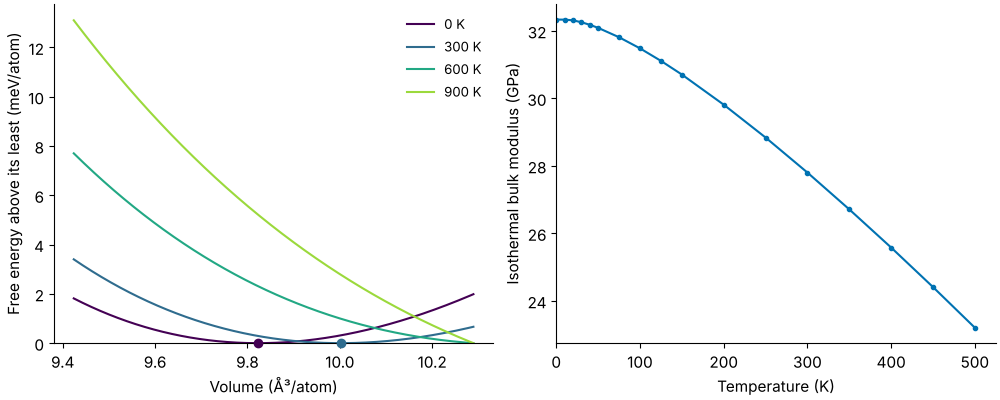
The fitted quasi-harmonic free energy of S189 against volume, each curve measured from its own lowest value, with a dot on each minimum that lies inside the range (left). The bulk modulus is the curvature at the minimum (right).

#### Error bars

The first-order calculation was repeated with a supercell of 336 atoms, a mesh of 8×6×2 and strains of ±1.0%. Its lowest mode is 0.38 THz. At 300 K the two runs give the following.

| Run | α along a (10⁻⁶/K) | along b | along c | α volume | γ = αBV/Cv | Static B (GPa) | Cp (J/(K mol of atoms)) | Entropy (J/(K mol of atoms)) |
| --- | --- | --- | --- | --- | --- | --- | --- | --- |
| Main | 44.85 | 25.65 | 2.18 | 78.04 | 1.03 | 35.40 | 15.97 | 18.06 |
| Repeated | 43.45 | 26.40 | 1.57 | 78.49 | 1.04 | 35.42 | 15.97 | 18.07 |

The fit over volume was repeated without an outer volume.

| Fit | B (GPa) | α volume (10⁻⁶/K) |
| --- | --- | --- |
| All volumes | 27.80 | 99.99 |
| Without the smallest | 27.62 | 100.72 |
| Without the largest | 28.89 | 93.99 |

| Value | Source | Arithmetic | Change |
| --- | --- | --- | --- |
| Volume expansion, first order (10⁻⁶/K) | supercell, mesh and strain | 78.49 − 78.04 | 0.45 |
| Volume expansion, first order (10⁻⁶/K) | the two theories | 99.99 − 78.04 | 21.95 |
| Volume expansion, quasi-harmonic over volume (10⁻⁶/K) | the two theories | 78.04 − 99.99 | −21.95 |
| Volume expansion, quasi-harmonic over volume (10⁻⁶/K) | the fit's range | 93.99 − 99.99 | −6.00 |
| Grüneisen parameter, αBV/Cv | supercell, mesh and strain | 1.04 − 1.03 | 0.01 |
| Grüneisen parameter, αBV/Cv | the two theories | 21.95 × 0.0132, which is BV/Cv in 10⁶ K | 0.29 |
| Cp (J/(K mol of atoms)) | supercell, mesh and strain | 15.97 − 15.97 | 0.00 |
| Cp (J/(K mol of atoms)) | the expansion's bar | 2 × 21.95/78.04 × 0.42, which is Cp − Cv | 0.24 |
| Vibrational entropy (J/(K mol of atoms)) | supercell, mesh and strain | 18.07 − 18.06 | 0.01 |
| Static bulk modulus (GPa) | supercell, mesh and strain | 35.42 − 35.40 | 0.02 |
| Bulk modulus, quasi-harmonic over volume (GPa) | the fit's range | 28.89 − 27.80 | 1.09 |

A value's bar is the root of the sum of the squares of its changes, and at least one in the last place that is printed.

### The polymorph's values

| At 300 K | Value | Error bar | The bar covers |
| --- | --- | --- | --- |
| Volume expansion, first order (10⁻⁶/K) | 78.0 | ±22.0 | supercell, mesh and strain; the two theories |
| Volume expansion, quasi-harmonic over volume (10⁻⁶/K) | 100.0 | ±22.8 | the two theories; the fit's range |
| Grüneisen parameter, αBV/Cv | 1.03 | ±0.29 | supercell, mesh and strain; the two theories |
| Cp (J/(K mol of atoms)) | 15.97 | ±0.24 | supercell, mesh and strain; the expansion's bar |
| Vibrational entropy (J/(K mol of atoms)) | 18.06 | ±0.01 | supercell, mesh and strain |
| Static bulk modulus (GPa) | 35.4 | ±0.1 | supercell, mesh and strain |
| Bulk modulus, quasi-harmonic over volume (GPa) | 27.8 | ±1.1 | the fit's range |
| Cp (J/(g K)) | 0.644 | ±0.010 | supercell, mesh and strain; the expansion's bar |
| Debye temperature of the hot limit, from the mean square frequency (K) | 2451 | not calculated | nothing |

The linear expansion of S189 at 300 K, to first order and in 10⁻⁶/K, is:

| Run | Along a | Along b | Along c | Least principal value | Middle | Greatest |
| --- | --- | --- | --- | --- | --- | --- |
| Main | 44.8 | 25.6 | 2.2 | 0.6 | 29.1 | 48.4 |
| Repeated with other settings | 43.4 | 26.4 | 1.6 | 0.2 | 30.3 | 47.9 |

As a test, six supercells were drawn from the harmonic phonons' own distribution of displacements, with zero-point motion. This is the rms force that the harmonic constants miss in them, as a share of the whole, at the first of 100, 300 and 600 K where it passes 40%. A large share need not shift an element's mean frequency much.

| T (K) | All atoms of S189 | H | Li | O | Ag |
| --- | --- | --- | --- | --- | --- |
| 100 | 46% | 47% | 29% | 46% | 19% |

No bar covers anharmonicity beyond the quasi-harmonic level or the functional's error. In S189 46% of the rms force at 100 K isn't harmonic, so its values at that temperature and above are rough. No separate long-range electric term is added to the phonons, so the splitting of longitudinal from transverse optical modes is missing at Γ and rough near it. Values above room temperature assume that the phase survives.

## Powder patterns and thermal motion of polymorph S189

DFT here is VASP in r²SCAN+rVV10.

The phonons here are calculated in the learned interatomic potential that was used for the structure search.

A powder pattern is how a laboratory would recognise the phase. The lines' places follow from the cell by Bragg's law, λ = 2d sin θ, and their strengths from the structure factor F = Σ f·exp(−2π² g·U·g)·exp(2πi g·r), summed over the atoms. Here g is the reciprocal vector of length 1/d, r an atom's place, U its tensor of mean square displacements, and f its scattering strength. For X-rays f starts at the atomic number and falls with sin θ/λ, and for neutrons it's a fixed length, which doesn't grow with the atomic number. Both come from standard tables for neutral, natural atoms. The wavelength is set to λ = 1.5406 Å (copper Kα₁) throughout.

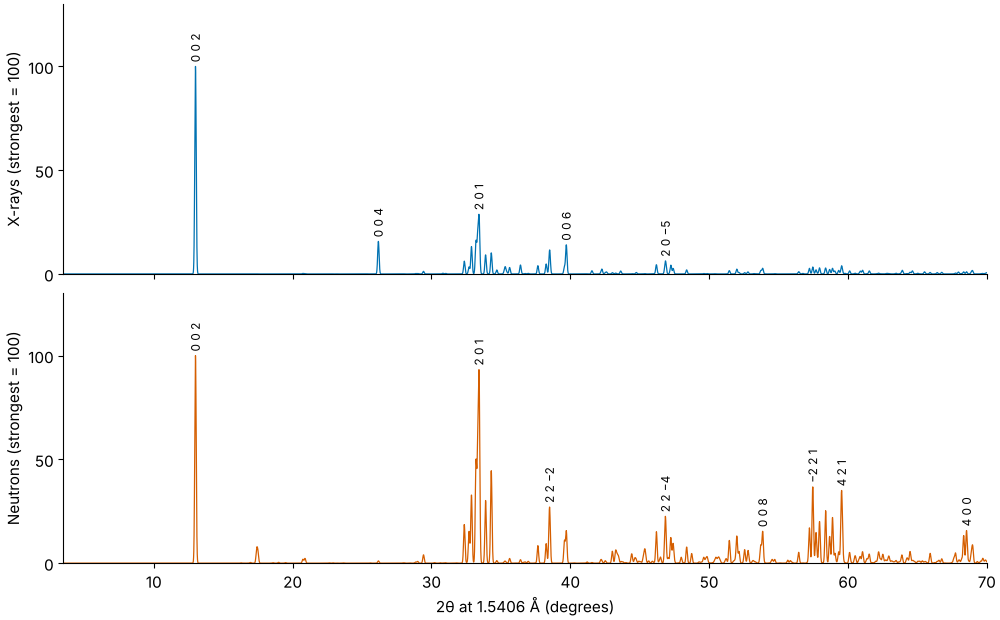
The calculated powder pattern of S189, for X-rays (top) and neutrons (bottom). Lines are given a full width of 0.12°, and some strong peaks are labelled, in the conventional cell of S189, by the reflection that adds the most at their top.

### Polymorph S189

DFT's static cell, in P1, has a = 6.092, b = 6.206 and c = 13.842 Å, with α = 78.3°, β = 85.1° and γ = 61.6°. The thermal strain comes from the learned potential's phonons in twelve strained cells. To first order it is the elastic compliance times Σ E·γ/V, where E is a mode's energy with its zero-point part, γ its Grüneisen tensor and V the volume. At 300 K that gives 1.94%, 1.12% and 0.23% along a, b and c. The cell then has a = 6.210, b = 6.276 and c = 13.874 Å, with α = 78.7°, β = 85.1° and γ = 61.8°, which is 3.6% larger in volume. The fractional coordinates are left as DFT's.

#### Thermal motion

An atom of mass m has U = Σ E·e·e*/(m·ω²), averaged over the mesh's wave vectors and summed over the branches, where E is a mode's energy with its zero-point part and e the atom's part of its eigenvector. These come from the learned potential's harmonic phonons, on a mesh of 10×10×4. A finite mesh misses a little of the longest waves' motion. At 300 K the distinct sites have the following, in Å², with B = 8π²U for the mean.

| Element and Wyckoff letter | x | y | z | Least U | Middle | Greatest | Mean U | B |
| --- | --- | --- | --- | --- | --- | --- | --- | --- |
| H a | 0.2078 | 0.8414 | 0.4126 | 0.0207 | 0.0294 | 0.0515 | 0.0339 | 2.68 |
| H a | 0.4821 | 0.0098 | 0.4033 | 0.0221 | 0.0301 | 0.0349 | 0.0290 | 2.29 |
| H a | 0.8601 | 0.1668 | 0.0860 | 0.0186 | 0.0298 | 0.0537 | 0.0340 | 2.69 |
| H a | 0.6444 | 0.5240 | 0.0763 | 0.0224 | 0.0285 | 0.0347 | 0.0285 | 2.25 |
| H a | 0.3354 | 0.2519 | 0.9060 | 0.0256 | 0.0272 | 0.0382 | 0.0303 | 2.40 |
| H a | 0.0080 | 0.3691 | 0.9101 | 0.0202 | 0.0364 | 0.1165 | 0.0577 | 4.56 |
| H a | 0.5161 | 0.6303 | 0.5893 | 0.0220 | 0.0300 | 0.0562 | 0.0360 | 2.85 |
| H a | 0.7265 | 0.8101 | 0.5737 | 0.0221 | 0.0365 | 0.1054 | 0.0547 | 4.32 |
| H a | 0.3031 | 0.3644 | 0.4144 | 0.0213 | 0.0369 | 0.0811 | 0.0464 | 3.67 |
| H a | 0.5039 | 0.5533 | 0.4009 | 0.0209 | 0.0310 | 0.0571 | 0.0363 | 2.87 |
| H a | 0.9811 | 0.7776 | 0.0781 | 0.0203 | 0.0332 | 0.0580 | 0.0372 | 2.94 |
| H a | 0.9993 | 0.3876 | 0.0863 | 0.0218 | 0.0294 | 0.0397 | 0.0303 | 2.39 |
| H a | 0.1806 | 0.9517 | 0.9034 | 0.0185 | 0.0298 | 0.0541 | 0.0342 | 2.70 |
| H a | 0.0368 | 0.7397 | 0.9028 | 0.0228 | 0.0309 | 0.0431 | 0.0322 | 2.54 |
| H a | 0.5376 | 0.1596 | 0.5854 | 0.0238 | 0.0311 | 0.0357 | 0.0302 | 2.38 |
| H a | 0.8026 | 0.3268 | 0.5776 | 0.0214 | 0.0306 | 0.0611 | 0.0377 | 2.98 |
| Li a | 0.8368 | 0.6641 | 0.4330 | 0.0144 | 0.0181 | 0.0234 | 0.0186 | 1.47 |
| Li a | 0.3424 | 0.3982 | 0.0489 | 0.0140 | 0.0164 | 0.0197 | 0.0167 | 1.32 |
| Li a | 0.7116 | 0.2158 | 0.9382 | 0.0146 | 0.0193 | 0.0251 | 0.0197 | 1.55 |
| Li a | 0.1995 | 0.0111 | 0.5489 | 0.0138 | 0.0160 | 0.0182 | 0.0160 | 1.26 |
| Li a | 0.8168 | 0.1649 | 0.4383 | 0.0144 | 0.0160 | 0.0182 | 0.0162 | 1.28 |
| Li a | 0.3137 | 0.9173 | 0.0522 | 0.0146 | 0.0166 | 0.0228 | 0.0180 | 1.42 |
| Li a | 0.6748 | 0.7530 | 0.9348 | 0.0138 | 0.0185 | 0.0229 | 0.0184 | 1.45 |
| Li a | 0.1878 | 0.5103 | 0.5560 | 0.0148 | 0.0182 | 0.0250 | 0.0193 | 1.53 |
| O a | 0.1703 | 0.0143 | 0.4068 | 0.0109 | 0.0156 | 0.0206 | 0.0157 | 1.24 |
| O a | 0.6371 | 0.0220 | 0.3933 | 0.0127 | 0.0139 | 0.0272 | 0.0179 | 1.42 |
| O a | 0.1559 | 0.7098 | 0.0943 | 0.0131 | 0.0164 | 0.0182 | 0.0159 | 1.25 |
| O a | 0.6868 | 0.2012 | 0.0852 | 0.0119 | 0.0148 | 0.0220 | 0.0163 | 1.28 |
| O a | 0.3559 | 0.3990 | 0.9070 | 0.0112 | 0.0206 | 0.0258 | 0.0192 | 1.52 |
| O a | 0.8934 | 0.9052 | 0.8915 | 0.0117 | 0.0182 | 0.0203 | 0.0167 | 1.32 |
| O a | 0.3447 | 0.6654 | 0.6036 | 0.0123 | 0.0166 | 0.0204 | 0.0164 | 1.30 |
| O a | 0.8355 | 0.6322 | 0.5808 | 0.0116 | 0.0189 | 0.0224 | 0.0176 | 1.39 |
| O a | 0.1883 | 0.5416 | 0.4060 | 0.0119 | 0.0184 | 0.0192 | 0.0165 | 1.30 |
| O a | 0.6770 | 0.5116 | 0.3874 | 0.0131 | 0.0159 | 0.0188 | 0.0160 | 1.26 |
| O a | 0.1471 | 0.2250 | 0.0979 | 0.0117 | 0.0162 | 0.0190 | 0.0156 | 1.23 |
| O a | 0.6632 | 0.6708 | 0.0796 | 0.0119 | 0.0175 | 0.0190 | 0.0161 | 1.27 |
| O a | 0.3315 | 0.9692 | 0.9021 | 0.0124 | 0.0145 | 0.0248 | 0.0172 | 1.36 |
| O a | 0.8353 | 0.4444 | 0.8902 | 0.0130 | 0.0167 | 0.0229 | 0.0175 | 1.38 |
| O a | 0.3798 | 0.1526 | 0.5936 | 0.0134 | 0.0138 | 0.0298 | 0.0190 | 1.50 |
| O a | 0.8464 | 0.1528 | 0.5826 | 0.0109 | 0.0156 | 0.0230 | 0.0165 | 1.30 |
| Ag a | 0.1651 | 0.6281 | 0.2489 | 0.0113 | 0.0165 | 0.0202 | 0.0160 | 1.26 |
| Ag a | 0.6722 | 0.6139 | 0.2345 | 0.0116 | 0.0168 | 0.0191 | 0.0158 | 1.25 |
| Ag a | 0.3531 | 0.5398 | 0.7556 | 0.0115 | 0.0173 | 0.0194 | 0.0161 | 1.27 |
| Ag a | 0.8498 | 0.5321 | 0.7370 | 0.0112 | 0.0173 | 0.0214 | 0.0166 | 1.31 |
| Ag a | 0.1581 | 0.1257 | 0.2524 | 0.0105 | 0.0159 | 0.0196 | 0.0153 | 1.21 |
| Ag a | 0.6567 | 0.1092 | 0.2395 | 0.0111 | 0.0161 | 0.0217 | 0.0163 | 1.29 |
| Ag a | 0.3609 | 0.0491 | 0.7467 | 0.0115 | 0.0166 | 0.0232 | 0.0171 | 1.35 |
| Ag a | 0.8705 | 0.0235 | 0.7368 | 0.0104 | 0.0163 | 0.0203 | 0.0157 | 1.24 |

| T (K) | Mean U of H | Mean U of Li | Mean U of O | Mean U of Ag |
| --- | --- | --- | --- | --- |
| 0 | 0.0200 | 0.0070 | 0.0046 | 0.0022 |
| 100 | 0.0234 | 0.0093 | 0.0073 | 0.0057 |
| 200 | 0.0296 | 0.0132 | 0.0119 | 0.0108 |
| 300 | 0.0368 | 0.0179 | 0.0169 | 0.0161 |
| 400 | 0.0447 | 0.0228 | 0.0221 | 0.0214 |
| 600 | 0.0615 | 0.0331 | 0.0326 | 0.0320 |
| 900 | 0.0881 | 0.0488 | 0.0486 | 0.0480 |

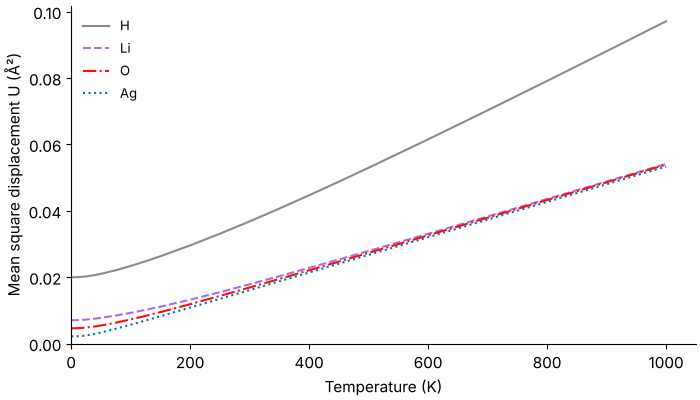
The harmonic mean square displacement along one direction in S189, averaged over directions and over each element's atoms. What remains at 0 K is zero-point motion.

#### The strongest X-ray line, worked through

For 0 0 2, d = 6.8036 Å, so 2θ = 13.00° and sin θ/λ = 0.0735 per Å. Each element's sum is over its atoms in the calculated cell of 48, and holds their phases and thermal factors.

| Element | f (electrons) | Sum, real part | Imaginary part |
| --- | --- | --- | --- |
| H | 0.92 | 7.143 | −0.529 |
| Li | 2.47 | 5.928 | −0.466 |
| O | 7.58 | 5.658 | −0.442 |
| Ag | 45.24 | −7.903 | 0.604 |

Adding f times each sum gives |F| = 294.3 electrons. The line's strength is |F|² times the number of equivalent reflections, 2, times the Lorentz and polarisation factor (1 + cos²2θ)/(sin²θ·cos θ) = 153.1. Neutrons have the same form without the factor 1 + cos²2θ.

#### Lines

From 2θ = 3.1° to 70°, 130 distinct reflections reach 1% of the strongest for X-rays or for neutrons. Reflections that overlap are listed apart.

| h k l | d (Å) | 2θ (°) | Equivalents | X-ray F (electrons) | X-ray strength (strongest = 100) | Neutron F (fm) | Neutron strength (strongest = 100) |
| --- | --- | --- | --- | --- | --- | --- | --- |
| 0 0 2 | 6.8036 | 13.00 | 2 | 294.3 | 100.0 | 52.1 | 100.0 |
| 1 0 −1 | 5.0898 | 17.41 | 2 | 8.5 | 0.0 | 17.5 | 6.3 |
| 1 0 1 | 5.0641 | 17.50 | 2 | 4.0 | 0.0 | 15.6 | 5.0 |
| 1 0 −2 | 4.2793 | 20.74 | 2 | 23.5 | 0.2 | 11.3 | 1.9 |
| 1 0 2 | 4.2489 | 20.89 | 2 | 18.7 | 0.2 | 12.5 | 2.3 |
| 0 0 4 | 3.4018 | 26.18 | 2 | 239.7 | 15.7 | 10.8 | 1.1 |
| 1 2 2 | 3.0331 | 29.42 | 2 | 75.7 | 1.2 | 21.7 | 3.5 |
| 0 2 1 | 2.7641 | 32.36 | 2 | 188.5 | 6.2 | 54.3 | 18.6 |
| 2 0 0 | 2.7360 | 32.70 | 2 | 141.0 | 3.4 | 49.7 | 15.2 |
| 0 2 0 | 2.7217 | 32.88 | 2 | 279.6 | 13.1 | 73.2 | 32.7 |
| 0 2 2 | 2.6959 | 33.20 | 2 | 305.0 | 15.2 | 88.7 | 47.3 |
| 2 0 −1 | 2.6861 | 33.33 | 2 | 321.6 | 16.8 | 89.9 | 48.2 |
| 2 0 1 | 2.6786 | 33.43 | 2 | 317.4 | 16.3 | 97.7 | 56.5 |
| 2 2 1 | 2.6773 | 33.44 | 2 | 249.3 | 10.0 | 71.0 | 29.9 |
| 2 2 0 | 2.6424 | 33.90 | 2 | 242.2 | 9.2 | 72.3 | 30.2 |
| 2 2 2 | 2.6118 | 34.31 | 2 | 257.9 | 10.2 | 88.6 | 44.4 |
| 0 2 −1 | 2.5829 | 34.70 | 2 | 113.9 | 1.9 | 14.9 | 1.2 |
| 0 2 3 | 2.5393 | 35.32 | 2 | 138.5 | 2.7 | 10.1 | 0.5 |
| 2 2 −1 | 2.5179 | 35.63 | 2 | 148.7 | 3.1 | 20.7 | 2.3 |
| 2 2 3 | 2.4656 | 36.41 | 2 | 179.3 | 4.3 | 18.1 | 1.7 |
| 0 2 −2 | 2.3863 | 37.66 | 2 | 178.9 | 4.0 | 42.1 | 8.4 |
| 2 0 −3 | 2.3504 | 38.26 | 2 | 199.9 | 4.8 | 45.1 | 9.4 |
| 2 2 −2 | 2.3373 | 38.48 | 2 | 164.6 | 3.2 | 52.0 | 12.4 |
| 2 0 3 | 2.3353 | 38.52 | 2 | 202.4 | 4.8 | 50.0 | 11.4 |
| 0 2 4 | 2.3351 | 38.52 | 2 | 185.0 | 4.1 | 32.7 | 4.9 |
| 2 2 4 | 2.2752 | 39.58 | 2 | 170.7 | 3.2 | 49.0 | 10.4 |
| 0 0 6 | 2.2679 | 39.71 | 2 | 354.7 | 13.9 | 59.3 | 15.2 |
| 0 2 −3 | 2.1713 | 41.56 | 2 | 124.1 | 1.5 | 8.7 | 0.3 |
| 2 0 −4 | 2.1396 | 42.20 | 2 | 70.1 | 0.5 | 19.1 | 1.4 |
| 2 2 −3 | 2.1361 | 42.28 | 2 | 150.5 | 2.2 | 14.6 | 0.8 |
| 2 0 4 | 2.1244 | 42.52 | 2 | 71.6 | 0.5 | 17.5 | 1.2 |
| 1 0 −6 | 2.1005 | 43.03 | 2 | 66.0 | 0.4 | 38.9 | 5.7 |
| 1 0 6 | 2.0897 | 43.26 | 2 | 59.1 | 0.3 | 38.1 | 5.4 |
| 2 −1 0 | 2.0851 | 43.36 | 2 | 19.8 | 0.0 | 28.9 | 3.1 |
| 1 −2 0 | 2.0803 | 43.47 | 2 | 2.4 | 0.0 | 28.8 | 3.1 |
| 2 2 5 | 2.0731 | 43.63 | 2 | 122.9 | 1.4 | 7.9 | 0.2 |
| 2 3 1 | 2.0378 | 44.42 | 2 | 17.1 | 0.0 | 33.4 | 4.0 |
| 1 3 0 | 2.0281 | 44.64 | 2 | 8.0 | 0.0 | 22.3 | 1.8 |
| 3 2 1 | 2.0244 | 44.73 | 2 | 42.5 | 0.2 | 19.8 | 1.4 |
| 1 3 3 | 2.0019 | 45.26 | 2 | 6.3 | 0.0 | 25.8 | 2.3 |
| −1 2 3 | 1.9977 | 45.36 | 2 | 40.6 | 0.1 | 40.1 | 5.5 |
| 3 2 2 | 1.9948 | 45.43 | 2 | 24.2 | 0.0 | 25.4 | 2.2 |
| 3 1 2 | 1.9859 | 45.65 | 2 | 14.2 | 0.0 | 17.7 | 1.1 |
| 0 2 −4 | 1.9633 | 46.20 | 2 | 237.2 | 4.4 | 67.5 | 15.1 |
| 1 3 −1 | 1.9515 | 46.50 | 2 | 2.5 | 0.0 | 28.2 | 2.6 |
| 2 2 −4 | 1.9386 | 46.82 | 2 | 202.1 | 3.1 | 65.6 | 13.9 |
| 2 0 −5 | 1.9366 | 46.88 | 2 | 229.9 | 4.0 | 60.3 | 11.7 |
| 2 3 −1 | 1.9297 | 47.05 | 2 | 18.9 | 0.0 | 27.4 | 2.4 |
| 3 1 −2 | 1.9237 | 47.21 | 2 | 8.5 | 0.0 | 24.1 | 1.9 |
| 2 0 5 | 1.9225 | 47.24 | 2 | 237.1 | 4.2 | 57.8 | 10.7 |
| 1 −2 2 | 1.9172 | 47.38 | 2 | 8.7 | 0.0 | 30.9 | 3.0 |
| 0 2 6 | 1.9160 | 47.41 | 2 | 187.6 | 2.6 | 45.8 | 6.6 |
| −1 2 4 | 1.8943 | 47.99 | 2 | 25.3 | 0.0 | 30.2 | 2.8 |
| 2 2 6 | 1.8798 | 48.38 | 2 | 165.5 | 1.9 | 50.3 | 7.7 |
| 3 2 −2 | 1.8668 | 48.74 | 2 | 8.3 | 0.0 | 39.0 | 4.6 |
| 1 0 −7 | 1.8360 | 49.61 | 2 | 54.0 | 0.2 | 27.4 | 2.2 |
| 3 2 4 | 1.8310 | 49.76 | 2 | 19.5 | 0.0 | 25.1 | 1.8 |
| 1 0 7 | 1.8275 | 49.86 | 2 | 52.9 | 0.2 | 30.9 | 2.8 |
| 3 0 −1 | 1.8096 | 50.39 | 2 | 33.7 | 0.1 | 19.0 | 1.0 |
| 3 0 1 | 1.8061 | 50.49 | 2 | 20.7 | 0.0 | 30.1 | 2.6 |
| 1 3 5 | 1.8024 | 50.60 | 2 | 9.3 | 0.0 | 23.5 | 1.6 |
| 1 −2 3 | 1.7996 | 50.69 | 2 | 16.6 | 0.0 | 28.1 | 2.2 |
| 2 3 5 | 1.7818 | 51.23 | 2 | 7.0 | 0.0 | 26.9 | 2.0 |
| 0 2 −5 | 1.7746 | 51.45 | 2 | 147.6 | 1.3 | 54.1 | 8.1 |
| −1 2 5 | 1.7745 | 51.46 | 2 | 65.0 | 0.3 | 32.0 | 2.8 |
| 3 3 0 | 1.7616 | 51.86 | 2 | 5.2 | 0.0 | 20.4 | 1.1 |
| 3 0 2 | 1.7586 | 51.96 | 2 | 6.2 | 0.0 | 20.5 | 1.1 |
| 2 2 −5 | 1.7574 | 51.99 | 2 | 194.9 | 2.3 | 66.3 | 11.9 |
| 2 0 −6 | 1.7523 | 52.16 | 2 | 100.1 | 0.6 | 43.5 | 5.1 |
| 2 0 6 | 1.7398 | 52.56 | 2 | 101.4 | 0.6 | 46.9 | 5.9 |
| 0 2 7 | 1.7326 | 52.79 | 2 | 130.2 | 1.0 | 44.8 | 5.3 |
| 1 3 −3 | 1.7306 | 52.86 | 2 | 10.7 | 0.0 | 23.1 | 1.4 |
| 3 1 −4 | 1.7066 | 53.66 | 2 | 11.8 | 0.0 | 22.6 | 1.3 |
| 2 2 7 | 1.7048 | 53.72 | 2 | 169.8 | 1.6 | 54.6 | 7.7 |
| 0 0 8 | 1.7009 | 53.86 | 2 | 219.4 | 2.7 | 76.5 | 15.0 |
| 1 2 −6 | 1.6760 | 54.72 | 2 | 50.6 | 0.1 | 26.3 | 1.7 |
| −1 2 6 | 1.6500 | 55.66 | 2 | 26.6 | 0.0 | 22.8 | 1.3 |
| 3 2 −4 | 1.6449 | 55.85 | 2 | 4.1 | 0.0 | 22.3 | 1.2 |
| 1 2 8 | 1.6289 | 56.45 | 2 | 132.2 | 0.9 | 46.8 | 5.2 |
| 0 2 −6 | 1.6086 | 57.22 | 2 | 235.8 | 2.7 | 85.3 | 17.0 |
| −2 2 1 | 1.6024 | 57.46 | 2 | 264.3 | 3.4 | 124.3 | 35.8 |
| 2 2 −6 | 1.5965 | 57.70 | 2 | 203.7 | 2.0 | 79.5 | 14.5 |
| −2 1 6 | 1.5940 | 57.80 | 2 | 32.0 | 0.0 | 23.2 | 1.2 |
| 2 0 −7 | 1.5901 | 57.95 | 2 | 245.9 | 2.8 | 91.4 | 19.1 |
| 2 0 7 | 1.5792 | 58.39 | 2 | 248.5 | 2.9 | 105.5 | 25.2 |
| 0 2 8 | 1.5721 | 58.68 | 2 | 216.8 | 2.2 | 75.1 | 12.7 |
| 2 4 2 | 1.5671 | 58.89 | 2 | 244.4 | 2.7 | 99.2 | 22.0 |
| 2 −2 1 | 1.5632 | 59.05 | 2 | 173.3 | 1.4 | 28.6 | 1.8 |
| 2 4 1 | 1.5625 | 59.08 | 2 | 40.2 | 0.1 | 35.0 | 2.7 |
| −2 2 3 | 1.5563 | 59.33 | 2 | 194.8 | 1.7 | 47.9 | 5.1 |
| 1 −2 5 | 1.5531 | 59.47 | 2 | 19.8 | 0.0 | 31.0 | 2.1 |
| 4 2 1 | 1.5517 | 59.53 | 2 | 249.4 | 2.8 | 105.1 | 24.2 |
| 2 2 8 | 1.5505 | 59.58 | 2 | 188.0 | 1.6 | 77.8 | 13.3 |
| 2 3 7 | 1.5488 | 59.65 | 2 | 8.5 | 0.0 | 23.5 | 1.2 |
| 4 2 2 | 1.5379 | 60.11 | 2 | 89.7 | 0.3 | 47.6 | 4.9 |
| 2 4 0 | 1.5378 | 60.12 | 2 | 161.1 | 1.1 | 5.6 | 0.1 |
| −1 2 7 | 1.5289 | 60.51 | 2 | 86.8 | 0.3 | 30.6 | 2.0 |
| 3 0 −5 | 1.5203 | 60.88 | 2 | 43.7 | 0.1 | 34.1 | 2.5 |
| 4 2 −1 | 1.5201 | 60.89 | 2 | 165.9 | 1.2 | 9.0 | 0.2 |
| 2 4 4 | 1.5166 | 61.05 | 2 | 203.1 | 1.7 | 42.1 | 3.7 |
| 3 0 5 | 1.5101 | 61.34 | 2 | 34.5 | 0.0 | 25.4 | 1.4 |
| 4 2 3 | 1.5057 | 61.54 | 2 | 183.8 | 1.4 | 41.7 | 3.6 |
| 3 2 7 | 1.4911 | 62.21 | 2 | 90.3 | 0.3 | 49.9 | 5.1 |
| 3 4 1 | 1.4883 | 62.34 | 2 | 40.4 | 0.1 | 28.0 | 1.6 |
| 2 3 −5 | 1.4847 | 62.51 | 2 | 35.9 | 0.1 | 41.7 | 3.5 |
| 4 1 2 | 1.4802 | 62.72 | 2 | 30.6 | 0.0 | 24.2 | 1.2 |
| 1 4 4 | 1.4757 | 62.93 | 2 | 58.5 | 0.1 | 32.3 | 2.1 |
| −1 3 4 | 1.4748 | 62.97 | 2 | 8.2 | 0.0 | 23.5 | 1.1 |
| 0 2 −7 | 1.4646 | 63.46 | 2 | 95.7 | 0.4 | 25.0 | 1.2 |
| 2 2 −7 | 1.4561 | 63.88 | 2 | 125.2 | 0.6 | 42.3 | 3.5 |
| 2 −2 3 | 1.4552 | 63.92 | 2 | 181.8 | 1.3 | 7.2 | 0.1 |
| 2 0 −8 | 1.4493 | 64.22 | 2 | 59.9 | 0.1 | 26.4 | 1.4 |
| 3 4 4 | 1.4476 | 64.30 | 2 | 43.5 | 0.1 | 30.7 | 1.8 |
| −2 2 5 | 1.4442 | 64.47 | 2 | 148.1 | 0.8 | 52.0 | 5.3 |
| 2 4 −2 | 1.4409 | 64.64 | 2 | 194.2 | 1.4 | 5.9 | 0.1 |
| 4 2 −3 | 1.4237 | 65.51 | 2 | 168.1 | 1.0 | 6.6 | 0.1 |
| 2 2 9 | 1.4161 | 65.91 | 2 | 130.5 | 0.6 | 40.0 | 3.0 |
| −1 2 8 | 1.4155 | 65.94 | 2 | 57.1 | 0.1 | 29.4 | 1.6 |
| 3 4 5 | 1.4039 | 66.55 | 2 | 39.8 | 0.1 | 24.4 | 1.1 |
| 4 2 5 | 1.4002 | 66.75 | 2 | 146.3 | 0.7 | 31.6 | 1.9 |
| 3 2 8 | 1.3843 | 67.62 | 2 | 32.9 | 0.0 | 26.2 | 1.3 |
| 0 4 2 | 1.3820 | 67.75 | 2 | 114.6 | 0.4 | 49.2 | 4.4 |
| 2 4 −3 | 1.3771 | 68.02 | 2 | 43.3 | 0.1 | 24.4 | 1.1 |
| 1 4 6 | 1.3742 | 68.19 | 2 | 64.6 | 0.1 | 26.0 | 1.2 |
| 0 4 3 | 1.3716 | 68.33 | 2 | 174.2 | 1.0 | 85.7 | 13.2 |
| 4 0 0 | 1.3680 | 68.54 | 2 | 174.0 | 1.0 | 92.0 | 15.2 |
| 4 0 −1 | 1.3621 | 68.87 | 2 | 134.0 | 0.6 | 43.8 | 3.4 |
| 4 2 −4 | 1.3609 | 68.94 | 2 | 75.2 | 0.2 | 34.6 | 2.1 |
| 4 0 1 | 1.3602 | 68.99 | 2 | 131.0 | 0.6 | 58.1 | 6.0 |
| 0 4 4 | 1.3480 | 69.70 | 2 | 89.3 | 0.3 | 32.6 | 1.9 |

### Limits

As a test, six supercells were drawn from the harmonic phonons' own distribution of displacements, with zero-point motion. This is the rms force that the harmonic constants miss in them, as a share of the whole, at the first of 100, 300 and 600 K where it passes 40%. A large share need not shift an element's mean frequency much.

| T (K) | All atoms of S189 | H | Li | O | Ag |
| --- | --- | --- | --- | --- | --- |
| 100 | 46% | 47% | 29% | 46% | 19% |

Texture, absorption, anomalous scattering and diffuse scattering are left out. In S189 46% of the rms force at 100 K isn't harmonic, so its values at that temperature and above are rough. No separate long-range electric term is added to the phonons, so the splitting of longitudinal from transverse optical modes is missing at Γ and rough near it. Ordinary hydrogen gives neutrons a large incoherent background, and the deuteride's strengths would differ.
